# Simulated properties of RbVPo3, polymorph S17

The nominal charges in RbVPo3 are Rb +1, V +5 and Po -2. A structure search gave the polymorphs and their orderings their names. PET-MAD and PET-OMat are open learned potentials, and are named wherever they're used. Our DFT code, like VASP, is a plane-wave DFT code. These logs supplement a report on the compound, whose other calculations supply the inputs that aren't derived here.

S17, an ordered state, as partly relaxed in r²SCAN+rVV10 with no U, in fractional coordinates:
P1; a 7.890, b 7.950, c 17.067, α 100.8, β 92.1, γ 118.9
Rb 0.763 0.473 0.208
Rb 0.888 0.704 0.598
Rb 0.091 0.089 0.011
Rb 0.155 0.246 0.406
Rb 0.328 0.482 0.787
V 0.540 0.025 0.686
V 0.642 0.185 0.850
V 0.398 0.752 0.154
V 0.465 0.872 0.330
V 0.527 0.004 0.492
Po 0.376 0.681 0.585
Po 0.383 0.192 0.597
Po 0.876 0.203 0.606
Po 0.598 0.125 0.005
Po 0.729 0.518 0.964
Po 0.316 0.655 0.001
Po 0.154 0.749 0.408
Po 0.685 0.781 0.417
Po 0.654 0.266 0.399
Po 0.245 0.960 0.212
Po 0.260 0.462 0.223
Po 0.761 0.971 0.217
Po 0.273 0.983 0.791
Po 0.780 0.956 0.792
Po 0.828 0.447 0.764
Rb has 10 to 12 Po at 3.67–4.56 Å; V has 4 to 6 Po at 2.55–3.05 Å; V–V contacts of 2.69–2.76 Å; Po–Po contacts of 3.02–3.17 Å.
By those neighbours, the Rb polyhedra share corners, edges and faces with one another and form a three-dimensional network; the V polyhedra share faces with one another and form isolated groups. All the bonds between cations and anions together form a three-dimensional network.

A calculation below may use another cell or other axes, or relax the structure again.

## Magnetism of RbVPo3, polymorph S17

These runs are our DFT code's, and start from VASP's structure. Unless another functional is named they are based on r²SCAN, with a Hubbard U where the polymorph has one.

These runs look for the magnetic ground state. They fix a Hubbard U, try several fillings of the open shells, and go on to compare spin orders where there are any to compare.

Starting structure, polymorph S17, from a relaxation in r²SCAN+rVV10 that didn't meet its tolerances
atoms  volume (Å³ an atom)
25     36.436

The state that goes on, after relaxation of the cell and atoms in r²SCAN+D4, polymorph S17
state                    atoms  volume (Å³ an atom)  space group  E (eV)         gap (eV)  moments (μB)
start 1 (stopped short)  25     36.534               P1           -284567.74426  0.0       V +1.84,+1.62,+0.71,-1.86,+1.70 Po |m| 0.00 to 0.19

The primitive cell to which the supercells and wavevectors below refer, and its spins, polymorph S17
a =   7.7796   0.0122   0.0018  (Å; length 7.780)
b =  -3.7723   6.9777  -0.0120  (Å; length 7.932)
c =  -0.6282  -4.0348  16.8173  (Å; length 17.306)
element  fractional position   moment (μB)
V        0.5432 0.0160 0.6836  +1.84
V        0.6474 0.1902 0.8621  +1.62
V        0.4007 0.7579 0.1489  +0.71
V        0.4614 0.8520 0.3186  -1.86
V        0.5139 0.0153 0.4982  +1.70

Collinear spin orders in r²SCAN, polymorph S17: the lowest 14 of 27, each against parallel spins in its own supercell (rows of the matrix on the primitive cell)
supercell    spins                       above parallel (meV a primitive cell)  gap (eV)
110/020/001  uuddudduud (sizes changed)  -101.984                               0.00
101/010/002  uuuuuddddd (sizes changed)  -75.571                                0.00
100/020/001  uuududddud (sizes changed)  -54.253                                0.00
100/010/001  uuduu (sizes changed)       -10.202                                0.00
100/010/002  uuduuddudd (sizes changed)  -6.662                                 0.00
101/010/002  uduuududdd (sizes changed)  8.312                                  0.04
100/020/001  uddduduuud                  46.979                                 0.00
100/020/001  ududududud                  48.262                                 0.00
100/010/001  uuudu                       49.440                                 0.00
100/010/001  uuudu                       49.444                                 0.00
101/010/002  udduuduudd                  52.451                                 0.00
100/020/001  uuuddddduu                  85.979                                 0.00
100/020/001  uuuddddduu                  85.982                                 0.00
100/010/001  uuddd                       94.834                                 0.00
sizes changed or none kept: the order's moments changed size by over a third, or vanished. It is ranked, but left out of any Heisenberg fit

The order that is called the lowest from here on, polymorph S17
uuddudduud (sizes changed) in 110/020/001

Heisenberg fit, E = −Σ J s·s′ over pairs of unit spins within 7.75 Å, polymorph S17: 18 orders, rms energy 113.231 meV, rms miss of an order that is left out 15.521 meV
pair  distance (Å)  pairs a cell  J (meV)         error (meV)
V–V   2.85–2.85     1             -8.267          9.156
V–V   3.04–3.04     1             33.505          2.676
V–V   3.06–3.06     1             21.915          9.115
V–V   3.21–3.21     1             32.780          2.771
V–V   5.89–5.89     1             not determined
V–V   6.12–6.12     1             -4.114          3.438
V–V   6.15–6.15     1             11.499          2.380
V–V   6.40–6.40     1             not determined
V–V   6.61–6.61     1             2.378           2.533
V–V   7.00–7.00     1             not determined
in a few of the fitted runs a spin changed its size by about a third or more, which can distort the couplings

The lowest order after its own relaxation in r²SCAN+D4, polymorph S17. A supercell has its own k-mesh, so this energy doesn't compare with the primitive cell's
state         atoms  volume (Å³ an atom)  space group  E (eV)         gap (eV)  moments (μB)
lowest order  50     37.097               P1           -569135.97172  0.0       V |m| 1.42 to 2.08 Po |m| 0.03 to 0.22



Our DFT code, the lowest of the runs with spin–orbit coupling, polymorph S17. Fully relativistic potentials give this energy a zero of its own
Magnetization: |M| = 0.0000 μB,  M = (-0.0000, +0.0000, +0.0000) μB
E sigma→0 (E₀):  -567221.269899 eV

### Limits

An order is the lowest only among the collinear ones that were tried, and on the one state of the open shells that they started from. Any temperature is for classical spins with fitted couplings. For an open f shell that isn't half filled, those leave out the shell's large anisotropy, and the temperature is no prediction.

## Powder patterns and thermal motion of polymorph S17

DFT here is VASP in r²SCAN+rVV10.

The potential here is PET-MAD (pet-mad-s v1.6.0), an open one that learned r²SCAN and covers these elements. It has no spin–orbit coupling, and no bar covers that. Po is given a mass of 208.98, and the heat and damage of radioactive decay are left out.

A powder pattern is how a laboratory would recognise the phase. The lines' places follow from the cell by Bragg's law, λ = 2d sin θ, and their strengths from the structure factor F = Σ f·exp(−2π² g·U·g)·exp(2πi g·r), summed over the atoms. Here g is the reciprocal vector of length 1/d, r an atom's place, U its tensor of mean square displacements, and f its scattering strength. For X-rays f starts at the atomic number and falls with sin θ/λ, and for neutrons it's a fixed length, which doesn't grow with the atomic number. Both come from standard tables for neutral, natural atoms. The wavelength is set to λ = 1.5406 Å (copper Kα₁) throughout.

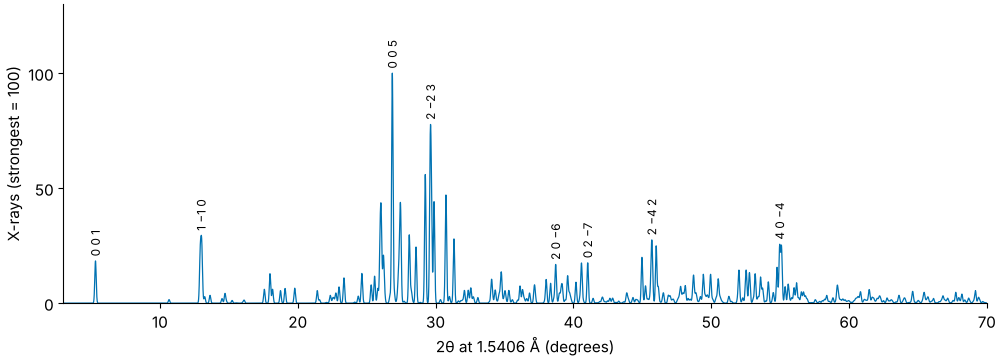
The calculated powder pattern of S17, for X-rays. Lines are given a full width of 0.12°, and some strong peaks are labelled, in the conventional cell of S17, by the reflection that adds the most at their top.

### Polymorph S17

DFT's static cell, in P1, has a = 7.890, b = 7.950 and c = 17.067 Å, with α = 100.8°, β = 92.1° and γ = 118.9°. No thermal expansion could be calculated for it, so that cell is used, and a warm sample's lines would shift.

Its harmonic phonons in PET-MAD aren't all real as interpolated, so no thermal factors are applied, and the lines at high angles are too strong.

#### The strongest X-ray line, worked through

For 0 0 5, d = 3.3161 Å, so 2θ = 26.86° and sin θ/λ = 0.1508 per Å. Each element's sum is over its atoms in the calculated cell of 25, and holds their phases.

| Element | f (electrons) | Sum, real part | Imaginary part |
| --- | --- | --- | --- |
| V | 18.63 | −2.334 | −0.128 |
| Rb | 31.63 | 4.808 | 0.292 |
| Po | 75.04 | 13.016 | −0.250 |

Adding f times each sum gives |F| = 1085.4 electrons. The line's strength is |F|² times the number of equivalent reflections, 2, times the Lorentz and polarisation factor (1 + cos²2θ)/(sin²θ·cos θ) = 34.2.

#### Lines

From 2θ = 3.1° to 70°, 253 distinct reflections reach 1% of the strongest for X-rays. These are the 150 strongest. Reflections that overlap are listed apart.

| h k l | d (Å) | 2θ (°) | Equivalents | X-ray F (electrons) | X-ray strength (strongest = 100) |
| --- | --- | --- | --- | --- | --- |
| 0 0 1 | 16.5806 | 5.33 | 2 | 89.6 | 18.4 |
| 0 1 −1 | 6.8542 | 12.91 | 2 | 149.4 | 8.6 |
| 1 0 0 | 6.8340 | 12.94 | 2 | 195.2 | 14.6 |
| 1 −1 0 | 6.7924 | 13.02 | 2 | 224.1 | 19.0 |
| 0 1 0 | 6.7693 | 13.07 | 2 | 137.6 | 7.1 |
| 1 0 −1 | 6.6764 | 13.25 | 2 | 88.0 | 2.8 |
| 1 −1 1 | 6.4885 | 13.64 | 2 | 99.4 | 3.4 |
| −1 1 1 | 6.1003 | 14.51 | 2 | 80.9 | 2.0 |
| 1 0 1 | 6.0123 | 14.72 | 2 | 118.3 | 4.1 |
| −1 1 2 | 5.0416 | 17.58 | 2 | 171.5 | 6.0 |
| 1 0 2 | 4.9271 | 17.99 | 2 | 256.1 | 12.8 |
| 0 1 −3 | 4.8774 | 18.17 | 2 | 177.5 | 6.0 |
| 0 1 2 | 4.7287 | 18.75 | 2 | 174.2 | 5.5 |
| 1 0 −3 | 4.6472 | 19.08 | 2 | 192.1 | 6.4 |
| 1 −1 3 | 4.4841 | 19.78 | 2 | 201.3 | 6.5 |
| 0 0 4 | 4.1451 | 21.42 | 2 | 200.1 | 5.5 |
| 0 1 −4 | 3.9739 | 22.35 | 2 | 144.7 | 2.6 |
| 1 −2 0 | 3.9048 | 22.75 | 2 | 152.7 | 2.8 |
| 1 1 −2 | 3.8994 | 22.79 | 2 | 123.3 | 1.8 |
| −2 1 1 | 3.8653 | 22.99 | 2 | 215.2 | 5.5 |
| 2 −1 1 | 3.8057 | 23.36 | 2 | 298.0 | 10.1 |
| 1 1 1 | 3.6461 | 24.39 | 2 | 168.7 | 3.0 |
| −2 1 2 | 3.6087 | 24.65 | 2 | 350.5 | 12.5 |
| 2 −1 2 | 3.5134 | 25.33 | 2 | 283.0 | 7.7 |
| 0 2 −1 | 3.4799 | 25.58 | 2 | 353.2 | 11.7 |
| 2 0 −1 | 3.4492 | 25.81 | 2 | 262.5 | 6.4 |
| 0 2 −2 | 3.4271 | 25.98 | 2 | 517.7 | 24.4 |
| 2 0 0 | 3.4170 | 26.06 | 2 | 605.1 | 33.2 |
| 2 −2 0 | 3.3962 | 26.22 | 2 | 468.1 | 19.6 |
| 2 −2 1 | 3.3861 | 26.30 | 2 | 152.3 | 2.1 |
| 2 0 −2 | 3.3382 | 26.68 | 2 | 157.8 | 2.1 |
| 0 0 5 | 3.3161 | 26.86 | 2 | 1085.4 | 100.0 |
| 0 1 −5 | 3.2989 | 27.01 | 2 | 218.4 | 4.0 |
| −2 2 1 | 3.2711 | 27.24 | 2 | 154.8 | 2.0 |
| −2 1 3 | 3.2630 | 27.31 | 2 | 339.7 | 9.5 |
| 2 0 1 | 3.2527 | 27.40 | 2 | 468.2 | 17.8 |
| 0 2 −3 | 3.2447 | 27.47 | 2 | 638.9 | 33.1 |
| 2 −2 2 | 3.2442 | 27.47 | 2 | 154.4 | 1.9 |
| 0 2 1 | 3.1738 | 28.09 | 2 | 619.5 | 29.6 |
| 2 −1 3 | 3.1583 | 28.23 | 2 | 264.9 | 5.4 |
| 2 0 −3 | 3.1205 | 28.58 | 2 | 573.3 | 24.5 |
| −2 2 2 | 3.0502 | 29.26 | 2 | 889.6 | 56.0 |
| 2 −2 3 | 3.0140 | 29.62 | 2 | 941.8 | 61.2 |
| 2 0 2 | 3.0061 | 29.69 | 2 | 779.3 | 41.6 |
| 0 2 −4 | 2.9868 | 29.89 | 2 | 808.3 | 44.2 |
| −2 1 4 | 2.9071 | 30.73 | 2 | 279.2 | 5.0 |
| 0 2 2 | 2.9045 | 30.76 | 2 | 819.3 | 42.7 |
| −1 1 5 | 2.8819 | 31.01 | 2 | 215.9 | 2.9 |
| 2 0 −4 | 2.8522 | 31.34 | 2 | 677.1 | 28.0 |
| −2 2 3 | 2.7865 | 32.10 | 2 | 308.6 | 5.5 |
| 0 0 6 | 2.7634 | 32.37 | 2 | 314.4 | 5.6 |
| 2 −2 4 | 2.7480 | 32.56 | 2 | 344.0 | 6.7 |
| 0 2 −5 | 2.7068 | 33.07 | 2 | 205.0 | 2.3 |
| 1 2 −2 | 2.6312 | 34.05 | 2 | 205.6 | 2.2 |
| 1 2 −1 | 2.6307 | 34.05 | 2 | 325.6 | 5.4 |
| 2 1 −1 | 2.6277 | 34.09 | 2 | 207.0 | 2.2 |
| 0 2 3 | 2.6254 | 34.12 | 2 | 218.1 | 2.4 |
| 1 −3 1 | 2.6094 | 34.34 | 2 | 298.4 | 4.5 |
| 2 −3 1 | 2.5903 | 34.60 | 2 | 260.5 | 3.3 |
| 3 −1 0 | 2.5833 | 34.70 | 2 | 229.9 | 2.6 |
| 2 0 −5 | 2.5783 | 34.77 | 2 | 368.1 | 6.6 |
| 2 1 0 | 2.5769 | 34.79 | 2 | 250.3 | 3.1 |
| 3 −2 0 | 2.5765 | 34.79 | 2 | 236.5 | 2.7 |
| 2 −3 2 | 2.5594 | 35.03 | 2 | 254.2 | 3.1 |
| 2 1 −3 | 2.5391 | 35.32 | 2 | 306.2 | 4.4 |
| 2 −2 5 | 2.4842 | 36.13 | 2 | 336.6 | 5.1 |
| −2 3 1 | 2.4722 | 36.31 | 2 | 278.5 | 3.4 |
| 1 0 6 | 2.4394 | 36.82 | 2 | 211.3 | 1.9 |
| 0 2 −6 | 2.4387 | 36.83 | 2 | 242.6 | 2.5 |
| 2 1 −4 | 2.4170 | 37.17 | 2 | 370.2 | 5.8 |
| 0 2 4 | 2.3643 | 38.03 | 2 | 506.2 | 10.3 |
| 2 −3 4 | 2.3458 | 38.34 | 2 | 313.5 | 3.9 |
| −2 3 2 | 2.3451 | 38.35 | 2 | 327.5 | 4.2 |
| −1 2 5 | 2.3238 | 38.72 | 2 | 368.8 | 5.2 |
| 2 0 −6 | 2.3236 | 38.72 | 2 | 509.4 | 10.0 |
| −1 3 2 | 2.3094 | 38.97 | 2 | 281.6 | 3.0 |
| −2 1 6 | 2.3004 | 39.13 | 2 | 353.9 | 4.7 |
| 1 1 5 | 2.2961 | 39.20 | 2 | 399.2 | 6.0 |
| −2 2 5 | 2.2749 | 39.58 | 2 | 559.1 | 11.5 |
| 2 1 −5 | 2.2674 | 39.72 | 2 | 241.9 | 2.1 |
| 1 −3 5 | 2.2673 | 39.72 | 2 | 230.3 | 1.9 |
| 2 −2 6 | 2.2420 | 40.19 | 2 | 507.0 | 9.1 |
| 2 0 5 | 2.2209 | 40.59 | 2 | 702.2 | 17.1 |
| 0 2 −7 | 2.1975 | 41.04 | 2 | 679.4 | 15.6 |
| −2 1 7 | 2.0620 | 43.87 | 2 | 372.5 | 4.0 |
| 2 −3 6 | 2.0417 | 44.33 | 2 | 274.8 | 2.1 |
| 2 2 −2 | 2.0139 | 44.98 | 2 | 848.4 | 19.8 |
| 2 2 −1 | 2.0031 | 45.23 | 2 | 504.0 | 6.9 |
| 0 2 −8 | 1.9869 | 45.62 | 2 | 403.9 | 4.3 |
| 2 −4 2 | 1.9844 | 45.68 | 2 | 810.6 | 17.5 |
| 2 −4 1 | 1.9822 | 45.74 | 2 | 645.4 | 11.0 |
| 4 −2 0 | 1.9710 | 46.01 | 2 | 974.9 | 24.9 |
| −4 2 1 | 1.9652 | 46.15 | 2 | 399.6 | 4.1 |
| 2 2 −4 | 1.9497 | 46.54 | 2 | 362.6 | 3.4 |
| 0 3 3 | 1.9363 | 46.88 | 2 | 270.9 | 1.8 |
| 0 2 6 | 1.9305 | 47.03 | 2 | 310.4 | 2.4 |
| 2 2 1 | 1.9021 | 47.78 | 2 | 323.1 | 2.5 |
| 2 0 −8 | 1.9014 | 47.80 | 2 | 371.5 | 3.3 |
| 3 −4 1 | 1.8968 | 47.92 | 2 | 304.3 | 2.2 |
| 0 1 −9 | 1.8936 | 48.01 | 2 | 309.7 | 2.3 |
| −4 1 2 | 1.8893 | 48.12 | 2 | 298.8 | 2.1 |
| 4 −3 0 | 1.8889 | 48.13 | 2 | 327.3 | 2.5 |
| −4 3 1 | 1.8700 | 48.65 | 2 | 311.1 | 2.2 |
| −2 2 7 | 1.8674 | 48.72 | 2 | 648.3 | 9.7 |
| −2 1 8 | 1.8611 | 48.90 | 2 | 290.1 | 1.9 |
| 2 −2 8 | 1.8426 | 49.42 | 2 | 673.3 | 10.1 |
| 2 0 7 | 1.8242 | 49.95 | 2 | 745.1 | 12.1 |
| 0 2 −9 | 1.8054 | 50.51 | 2 | 677.1 | 9.7 |
| −3 4 2 | 1.7806 | 51.27 | 2 | 328.2 | 2.2 |
| 0 2 7 | 1.7569 | 52.01 | 2 | 775.3 | 11.9 |
| 2 −4 6 | 1.7555 | 52.05 | 2 | 324.8 | 2.1 |
| −2 4 3 | 1.7422 | 52.48 | 2 | 454.2 | 4.0 |
| 4 −1 3 | 1.7414 | 52.51 | 2 | 328.0 | 2.1 |
| 4 −3 4 | 1.7402 | 52.55 | 2 | 337.1 | 2.2 |
| 0 4 −2 | 1.7399 | 52.55 | 2 | 617.8 | 7.4 |
| 2 2 3 | 1.7338 | 52.75 | 2 | 612.7 | 7.2 |
| 2 0 −9 | 1.7324 | 52.80 | 2 | 610.6 | 7.1 |
| −4 2 5 | 1.7206 | 53.19 | 2 | 777.7 | 11.4 |
| 2 2 −7 | 1.7091 | 53.58 | 2 | 741.7 | 10.2 |
| −2 2 8 | 1.7039 | 53.76 | 2 | 391.0 | 2.8 |
| 4 −4 2 | 1.6930 | 54.13 | 2 | 330.9 | 2.0 |
| 0 4 0 | 1.6923 | 54.15 | 2 | 636.5 | 7.3 |
| 2 −2 9 | 1.6825 | 54.50 | 2 | 459.7 | 3.8 |
| 0 4 −5 | 1.6746 | 54.77 | 2 | 546.0 | 5.2 |
| −4 4 1 | 1.6744 | 54.78 | 2 | 375.2 | 2.5 |
| 4 0 1 | 1.6744 | 54.78 | 2 | 670.3 | 7.9 |
| 4 −2 5 | 1.6692 | 54.96 | 2 | 797.1 | 11.1 |
| 4 0 −4 | 1.6691 | 54.97 | 2 | 829.1 | 12.0 |
| 2 −4 7 | 1.6660 | 55.08 | 2 | 811.2 | 11.4 |
| 2 1 −9 | 1.6653 | 55.10 | 2 | 438.1 | 3.3 |
| 4 −4 3 | 1.6648 | 55.12 | 2 | 688.8 | 8.2 |
| 0 0 10 | 1.6581 | 55.37 | 2 | 642.7 | 7.1 |
| −2 4 4 | 1.6520 | 55.59 | 2 | 685.2 | 8.0 |
| 0 4 1 | 1.6451 | 55.84 | 2 | 361.5 | 2.2 |
| 2 2 4 | 1.6402 | 56.02 | 2 | 576.9 | 5.6 |
| −4 4 2 | 1.6356 | 56.19 | 2 | 719.4 | 8.6 |
| −4 2 6 | 1.6315 | 56.35 | 2 | 366.9 | 2.2 |
| 4 0 2 | 1.6264 | 56.54 | 2 | 529.9 | 4.6 |
| 0 4 −6 | 1.6224 | 56.69 | 2 | 359.2 | 2.1 |
| 4 −4 4 | 1.6221 | 56.70 | 2 | 381.7 | 2.4 |
| 0 4 −7 | 1.5608 | 59.15 | 2 | 644.5 | 6.1 |
| 0 4 3 | 1.5215 | 60.83 | 2 | 529.0 | 3.9 |
| 0 0 11 | 1.5073 | 61.47 | 2 | 542.4 | 4.0 |
| 2 0 −11 | 1.4614 | 63.62 | 2 | 439.5 | 2.4 |
| 4 −4 7 | 1.4413 | 64.61 | 2 | 524.0 | 3.3 |
| 2 −2 11 | 1.4249 | 65.45 | 2 | 479.9 | 2.7 |
| 0 2 −12 | 1.3990 | 66.81 | 2 | 455.5 | 2.3 |
| 0 4 5 | 1.3820 | 67.75 | 2 | 480.7 | 2.5 |
| 4 −4 8 | 1.3740 | 68.20 | 2 | 475.6 | 2.5 |
| 4 0 −9 | 1.3570 | 69.18 | 2 | 672.7 | 4.8 |

### Limits

Texture, absorption, anomalous scattering and diffuse scattering are left out. The peaks' angles have no error bar, since PET-MAD's relaxed structure is too far from DFT's for their lines to be compared. No thermal factors or expansion could be calculated for S17, since too many of its interpolated phonons in PET-MAD are imaginary. No neutron scattering length is tabulated for Po in pymatgen, so there is no neutron pattern.
